# Simulated properties of Sc2Ti3Si3H30, polymorph S43

The nominal charges in Sc2Ti3Si3H30 are Sc +3, Ti +4, Si +4 and H -1. A structure search gave the polymorphs and their orderings their names. “The learned potential” is the interatomic potential of that search. These logs supplement a report on the compound, whose other calculations supply the inputs that aren't derived here.

S43, an ordered state, as relaxed in r²SCAN+rVV10 with no U, in fractional coordinates:
P1; a 3.137, b 5.659, c 24.546, α 89.4, β 86.7, γ 90.0
Sc 0.713 0.636 0.557
Sc 0.608 0.121 0.787
Ti 0.660 0.887 0.672
Ti 0.197 0.156 0.589
Ti 0.115 0.607 0.772
Si 0.577 0.691 0.856
Si 0.149 0.212 0.697
Si 0.172 0.559 0.647
H 0.369 0.141 0.412
H 0.774 0.127 0.302
H 0.927 0.633 0.247
H 0.024 0.179 0.094
H 0.092 0.143 0.956
H 0.906 0.221 0.071
H 0.223 0.704 0.351
H 0.474 0.217 0.197
H 0.707 0.293 0.568
H 0.314 0.167 0.441
H 0.694 0.964 0.599
H 0.096 0.329 0.815
H 0.551 0.580 0.912
H 0.996 0.259 0.948
H 0.105 0.918 0.795
H 0.836 0.634 0.461
H 0.364 0.600 0.355
H 0.329 0.113 0.200
H 0.354 0.649 0.127
H 0.907 0.699 0.996
H 0.501 0.746 0.118
H 0.903 0.182 0.323
H 0.797 0.689 0.226
H 0.224 0.884 0.537
H 0.688 0.739 0.463
H 0.223 0.436 0.529
H 0.621 0.445 0.759
H 0.627 0.788 0.747
H 0.041 0.711 0.020
H 0.571 0.956 0.871
Sc has 6 or 7 H at 1.95–2.23 Å; Ti has 2 or 6 H at 1.83–2.16 Å; Si has 0 or 2 H at 1.49–1.55 Å; H–H contacts of 0.74–0.76 Å; Ti–Si contacts of 2.50–2.51 Å; Ti–Ti contacts of 2.97 Å.
By those neighbours, the Sc polyhedra share edges with one another and form chains; the Ti polyhedra share corners and edges with one another and form chains; no two Si share an anion. All the bonds between cations and anions together form isolated groups and sheets.

A calculation below may use another cell or other axes, or relax the structure again.

## Powder patterns and thermal motion of polymorph S43

DFT here is VASP in r²SCAN+rVV10.

The phonons here are calculated in the learned interatomic potential that was used for the structure search.

A powder pattern is how a laboratory would recognise the phase. The lines' places follow from the cell by Bragg's law, λ = 2d sin θ, and their strengths from the structure factor F = Σ f·exp(−2π² g·U·g)·exp(2πi g·r), summed over the atoms. Here g is the reciprocal vector of length 1/d, r an atom's place, U its tensor of mean square displacements, and f its scattering strength. For X-rays f starts at the atomic number and falls with sin θ/λ, and for neutrons it's a fixed length, which doesn't grow with the atomic number. Both come from standard tables for neutral, natural atoms. The wavelength is set to λ = 1.5406 Å (copper Kα₁) throughout.

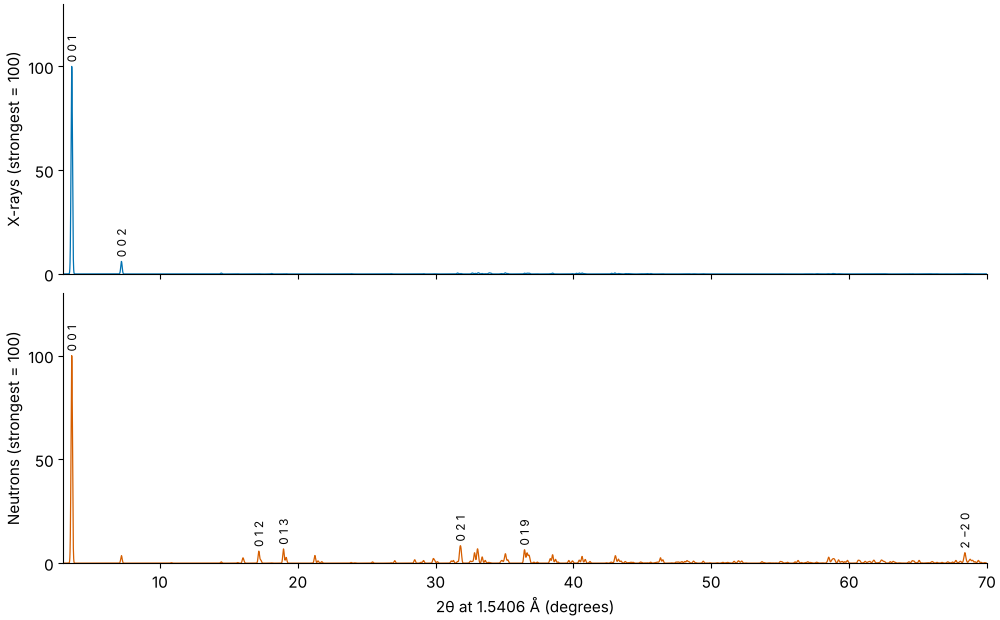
The calculated powder pattern of S43, for X-rays (top) and neutrons (bottom). Lines are given a full width of 0.12°, and some strong peaks are labelled, in the conventional cell of S43, by the reflection that adds the most at their top.

### Polymorph S43

DFT's static cell, in P1, has a = 3.137, b = 5.659 and c = 24.546 Å, with α = 89.4°, β = 86.7° and γ = 90.0°. No thermal expansion could be calculated for it, so that cell is used, and a warm sample's lines would shift.

Its harmonic phonons in the learned potential aren't all real as interpolated, so no thermal factors are applied, and the lines at high angles are too strong.

#### The strongest X-ray line, worked through

For 0 0 1, d = 24.5044 Å, so 2θ = 3.60° and sin θ/λ = 0.0204 per Å. Each element's sum is over its atoms in the calculated cell of 38, and holds their phases.

| Element | f (electrons) | Sum, real part | Imaginary part |
| --- | --- | --- | --- |
| H | 0.99 | 0.745 | 4.039 |
| Si | 13.90 | −0.310 | −2.529 |
| Sc | 20.84 | −0.705 | −1.321 |
| Ti | 21.85 | −1.180 | −2.406 |

Adding f times each sum gives |F| = 119.6 electrons. The line's strength is |F|² times the number of equivalent reflections, 2, times the Lorentz and polarisation factor (1 + cos²2θ)/(sin²θ·cos θ) = 2020.9. Neutrons have the same form without the factor 1 + cos²2θ.

#### Lines

From 2θ = 3.1° to 70°, 60 distinct reflections reach 1% of the strongest for X-rays or for neutrons. Reflections that overlap are listed apart.

| h k l | d (Å) | 2θ (°) | Equivalents | X-ray F (electrons) | X-ray strength (strongest = 100) | Neutron F (fm) | Neutron strength (strongest = 100) |
| --- | --- | --- | --- | --- | --- | --- | --- |
| 0 0 1 | 24.5044 | 3.60 | 2 | 119.6 | 100.0 | 34.7 | 100.0 |
| 0 0 2 | 12.2522 | 7.21 | 2 | 58.9 | 6.0 | 13.2 | 3.6 |
| 0 1 1 | 5.5267 | 16.02 | 2 | 10.2 | 0.0 | 23.4 | 2.3 |
| 0 1 2 | 5.1584 | 17.18 | 2 | 16.1 | 0.1 | 39.3 | 5.7 |
| 0 1 −2 | 5.1168 | 17.32 | 2 | 9.2 | 0.0 | 20.3 | 1.5 |
| 0 1 3 | 4.6750 | 18.97 | 2 | 16.6 | 0.1 | 47.2 | 6.8 |
| 0 1 −3 | 4.6287 | 19.16 | 2 | 19.7 | 0.1 | 30.2 | 2.8 |
| 0 1 4 | 4.1791 | 21.24 | 2 | 10.6 | 0.0 | 38.7 | 3.7 |
| 0 1 −4 | 4.1350 | 21.47 | 2 | 17.8 | 0.1 | 21.2 | 1.1 |
| 0 1 −6 | 3.2951 | 27.04 | 2 | 16.8 | 0.0 | 27.7 | 1.2 |
| 0 0 8 | 3.0630 | 29.13 | 2 | 36.7 | 0.1 | 30.5 | 1.2 |
| 0 1 7 | 2.9913 | 29.84 | 2 | 12.7 | 0.0 | 31.0 | 1.2 |
| 1 0 3 | 2.9822 | 29.94 | 2 | 23.6 | 0.1 | 29.9 | 1.1 |
| 1 0 −3 | 2.8698 | 31.14 | 2 | 23.9 | 0.0 | 29.8 | 1.1 |
| 1 0 4 | 2.8560 | 31.29 | 2 | 21.7 | 0.0 | 33.0 | 1.3 |
| 0 2 1 | 2.8142 | 31.77 | 2 | 39.3 | 0.1 | 72.9 | 6.1 |
| 0 2 −1 | 2.8074 | 31.85 | 2 | 42.9 | 0.2 | 68.1 | 5.3 |
| 1 0 −4 | 2.7259 | 32.83 | 2 | 5.1 | 0.0 | 67.5 | 4.9 |
| 1 0 5 | 2.7107 | 33.02 | 2 | 6.7 | 0.0 | 59.9 | 3.8 |
| 0 1 8 | 2.7058 | 33.08 | 2 | 26.2 | 0.1 | 56.4 | 3.4 |
| 0 1 −8 | 2.6818 | 33.38 | 2 | 45.1 | 0.2 | 50.2 | 2.6 |
| 0 2 −3 | 2.6649 | 33.60 | 2 | 37.4 | 0.1 | 35.8 | 1.3 |
| 0 2 −4 | 2.5584 | 35.05 | 2 | 58.8 | 0.2 | 42.4 | 1.7 |
| 1 1 −3 | 2.5556 | 35.09 | 2 | 59.2 | 0.2 | 36.0 | 1.2 |
| 1 1 4 | 2.5548 | 35.10 | 2 | 20.1 | 0.0 | 38.4 | 1.4 |
| 1 −1 4 | 2.5446 | 35.24 | 2 | 56.2 | 0.2 | 41.2 | 1.6 |
| 0 1 9 | 2.4638 | 36.44 | 2 | 40.8 | 0.1 | 68.5 | 4.2 |
| −1 1 4 | 2.4604 | 36.49 | 2 | 21.8 | 0.0 | 53.1 | 2.5 |
| 1 1 −4 | 2.4513 | 36.63 | 2 | 34.1 | 0.1 | 49.6 | 2.2 |
| 1 1 5 | 2.4503 | 36.64 | 2 | 24.4 | 0.0 | 51.3 | 2.3 |
| 0 1 −9 | 2.4434 | 36.75 | 2 | 65.6 | 0.3 | 53.1 | 2.5 |
| 1 −1 5 | 2.4391 | 36.82 | 2 | 30.8 | 0.1 | 48.7 | 2.1 |
| −1 1 5 | 2.3471 | 38.32 | 2 | 52.6 | 0.2 | 51.9 | 2.2 |
| 1 1 −5 | 2.3372 | 38.49 | 2 | 13.9 | 0.0 | 48.5 | 1.9 |
| 1 1 6 | 2.3362 | 38.50 | 2 | 55.4 | 0.2 | 50.2 | 2.0 |
| 1 −1 6 | 2.3246 | 38.70 | 2 | 17.9 | 0.0 | 48.2 | 1.8 |
| 1 0 −7 | 2.2702 | 39.67 | 2 | 29.8 | 0.0 | 41.3 | 1.3 |
| −1 1 6 | 2.2294 | 40.43 | 2 | 81.4 | 0.3 | 43.6 | 1.4 |
| 1 1 −6 | 2.2193 | 40.62 | 2 | 46.7 | 0.1 | 48.8 | 1.7 |
| 1 1 7 | 2.2183 | 40.64 | 2 | 82.6 | 0.3 | 46.2 | 1.6 |
| 1 −1 7 | 2.2067 | 40.86 | 2 | 48.1 | 0.1 | 49.4 | 1.8 |
| 1 2 0 | 2.0996 | 43.05 | 2 | 19.2 | 0.0 | 48.3 | 1.5 |
| 1 −2 1 | 2.0974 | 43.09 | 2 | 18.5 | 0.0 | 43.0 | 1.2 |
| 0 2 8 | 2.0895 | 43.26 | 2 | 27.7 | 0.0 | 52.4 | 1.8 |
| 1 2 −4 | 1.9585 | 46.32 | 2 | 31.2 | 0.0 | 66.5 | 2.6 |
| 1 −2 5 | 1.9517 | 46.49 | 2 | 31.1 | 0.0 | 50.9 | 1.5 |
| 0 0 13 | 1.8850 | 48.24 | 2 | 22.1 | 0.0 | 44.7 | 1.1 |
| 0 0 14 | 1.7503 | 52.22 | 2 | 26.0 | 0.0 | 46.1 | 1.0 |
| 1 2 10 | 1.6322 | 56.32 | 2 | 19.4 | 0.0 | 49.1 | 1.0 |
| 1 0 −13 | 1.5755 | 58.54 | 2 | 9.7 | 0.0 | 72.6 | 2.1 |
| 2 0 1 | 1.5685 | 58.82 | 2 | 92.8 | 0.2 | 59.0 | 1.4 |
| 1 0 14 | 1.5667 | 58.90 | 2 | 9.0 | 0.0 | 55.3 | 1.2 |
| 0 3 9 | 1.5583 | 59.25 | 2 | 47.5 | 0.0 | 54.0 | 1.1 |
| −1 3 5 | 1.5253 | 60.66 | 2 | 10.5 | 0.0 | 58.2 | 1.3 |
| 1 3 6 | 1.5229 | 60.77 | 2 | 12.9 | 0.0 | 54.4 | 1.1 |
| 2 1 3 | 1.4998 | 61.81 | 2 | 11.0 | 0.0 | 53.5 | 1.0 |
| 1 2 −13 | 1.3713 | 68.35 | 2 | 38.2 | 0.0 | 68.5 | 1.5 |
| 2 −2 0 | 1.3701 | 68.42 | 2 | 32.6 | 0.0 | 68.6 | 1.5 |
| 2 2 0 | 1.3701 | 68.42 | 2 | 35.8 | 0.0 | 59.7 | 1.1 |
| −2 1 7 | 1.3602 | 68.99 | 2 | 14.6 | 0.0 | 58.9 | 1.1 |

### Limits

Texture, absorption, anomalous scattering and diffuse scattering are left out. No thermal factors or expansion could be calculated for S43, since too many of its interpolated phonons in the learned potential are imaginary. Ordinary hydrogen gives neutrons a large incoherent background, and the deuteride's strengths would differ.

## Fermi surface and conduction of Sc2Ti3Si3H30 (S43)

The bands are VASP's, in r²SCAN, with a Hubbard U where the polymorph has one.

The values are those of state S43, which stands for the polymorph.

The cell, in Å, is the one relaxed in r²SCAN+rVV10, with 38 atoms. Tensors are in its Cartesian frame.

```
    3.1372     0.0001    -0.0014
    0.0033     5.6593    -0.0008
    1.4216     0.2640    24.5037
```

The density was found in r²SCAN without spin polarisation or U, in VASP, with plane waves to 500 eV on a 10×6×2 mesh. The levels were then calculated on a 22×12×4 mesh, at 532 distinct points, and BoltzTraP2's Fourier series carried them to a 165×99×21 one. All that took 2561 s on 16 CPUs (AMD EPYC). These are the levels of the 6 bands that come nearest to the Fermi level, in eV from VASP's value of it, at the 120 points where one is nearest.

| k | Band 47 | Band 48 | Band 49 | Band 50 | Band 51 | Band 52 |
| --- | --- | --- | --- | --- | --- | --- |
| (0.227, 0.083, 0) | −1.812 | −0.736 | −0.628 | −0.570 | 0.005 | 0.618 |
| (0.227, 0.083, 0.25) | −1.812 | −0.736 | −0.628 | −0.570 | 0.005 | 0.618 |
| (−0.227, −0.083, 0.25) | −1.812 | −0.736 | −0.628 | −0.570 | 0.005 | 0.618 |
| (0.227, 0.083, 0.5) | −1.812 | −0.736 | −0.628 | −0.570 | 0.005 | 0.618 |
| (0.227, 0, 0) | −1.828 | −0.739 | −0.611 | −0.555 | −0.008 | 0.691 |
| (−0.227, 0.083, 0) | −1.815 | −0.736 | −0.631 | −0.570 | 0.008 | 0.619 |
| (0.227, 0, 0.25) | −1.828 | −0.739 | −0.611 | −0.555 | −0.008 | 0.691 |
| (−0.227, 0, 0.25) | −1.828 | −0.739 | −0.611 | −0.555 | −0.008 | 0.691 |
| (−0.227, 0.083, 0.25) | −1.815 | −0.736 | −0.631 | −0.570 | 0.008 | 0.619 |
| (0.227, −0.083, 0.25) | −1.815 | −0.736 | −0.631 | −0.570 | 0.008 | 0.619 |
| (0.227, 0, 0.5) | −1.828 | −0.739 | −0.611 | −0.555 | −0.008 | 0.691 |
| (−0.227, 0.083, 0.5) | −1.815 | −0.736 | −0.631 | −0.570 | 0.008 | 0.619 |
| (0.045, 0.5, 0) | −0.811 | −0.416 | 0.011 | 0.281 | 0.548 | 0.663 |
| (0.045, 0.5, 0.25) | −0.811 | −0.416 | 0.011 | 0.281 | 0.548 | 0.663 |
| (−0.045, 0.5, 0.25) | −0.811 | −0.416 | 0.011 | 0.281 | 0.548 | 0.663 |
| (0.045, 0.5, 0.5) | −0.811 | −0.416 | 0.011 | 0.281 | 0.548 | 0.663 |
| (0.273, 0.417, 0) | −1.604 | −1.378 | −1.102 | −0.478 | 0.014 | 0.431 |
| (0.273, 0.417, 0.25) | −1.604 | −1.378 | −1.102 | −0.478 | 0.014 | 0.431 |
| (−0.273, −0.417, 0.25) | −1.604 | −1.378 | −1.102 | −0.478 | 0.014 | 0.431 |
| (0.273, 0.417, 0.5) | −1.604 | −1.378 | −1.102 | −0.478 | 0.014 | 0.431 |
| (0.136, 0, 0) | −0.712 | −0.186 | −0.015 | 0.021 | 0.260 | 0.663 |
| (0.136, 0, 0.25) | −0.712 | −0.186 | −0.015 | 0.021 | 0.260 | 0.663 |
| (−0.136, 0, 0.25) | −0.712 | −0.186 | −0.015 | 0.021 | 0.260 | 0.663 |
| (0.136, 0, 0.5) | −0.712 | −0.186 | −0.015 | 0.021 | 0.260 | 0.663 |
| (0.091, 0, 0) | −0.326 | 0.016 | 0.245 | 0.280 | 0.371 | 0.570 |
| (0.091, 0, 0.25) | −0.326 | 0.016 | 0.245 | 0.280 | 0.371 | 0.570 |
| (−0.091, 0, 0.25) | −0.326 | 0.016 | 0.245 | 0.280 | 0.371 | 0.570 |
| (0.091, 0, 0.5) | −0.326 | 0.016 | 0.245 | 0.280 | 0.371 | 0.570 |
| (0.091, 0.167, 0) | −0.393 | −0.206 | 0.018 | 0.284 | 0.389 | 0.608 |
| (−0.273, 0.333, 0) | −1.741 | −1.275 | −1.093 | −0.494 | −0.018 | 0.363 |
| (0.091, 0.167, 0.25) | −0.393 | −0.206 | 0.018 | 0.284 | 0.389 | 0.608 |
| (−0.273, 0.333, 0.25) | −1.741 | −1.275 | −1.093 | −0.494 | −0.018 | 0.363 |
| (0.273, −0.333, 0.25) | −1.741 | −1.275 | −1.093 | −0.494 | −0.018 | 0.363 |
| (−0.091, −0.167, 0.25) | −0.393 | −0.206 | 0.018 | 0.284 | 0.389 | 0.608 |
| (0.091, 0.167, 0.5) | −0.393 | −0.206 | 0.018 | 0.284 | 0.389 | 0.608 |
| (−0.273, 0.333, 0.5) | −1.741 | −1.275 | −1.093 | −0.494 | −0.018 | 0.363 |
| (−0.091, 0.167, 0) | −0.401 | −0.204 | 0.019 | 0.286 | 0.388 | 0.609 |
| (−0.273, 0.417, 0) | −1.610 | −1.374 | −1.102 | −0.482 | 0.019 | 0.443 |
| (−0.091, 0.167, 0.25) | −0.401 | −0.204 | 0.019 | 0.286 | 0.388 | 0.609 |
| (−0.273, 0.417, 0.25) | −1.610 | −1.374 | −1.102 | −0.482 | 0.019 | 0.443 |
| (0.273, −0.417, 0.25) | −1.610 | −1.374 | −1.102 | −0.482 | 0.019 | 0.443 |
| (0.091, −0.167, 0.25) | −0.401 | −0.204 | 0.019 | 0.286 | 0.388 | 0.609 |
| (−0.091, 0.167, 0.5) | −0.401 | −0.204 | 0.019 | 0.286 | 0.388 | 0.609 |
| (−0.273, 0.417, 0.5) | −1.610 | −1.374 | −1.102 | −0.482 | 0.019 | 0.443 |
| (0.045, 0.417, 0) | −0.814 | −0.385 | 0.024 | 0.273 | 0.576 | 0.667 |
| (−0.045, 0.417, 0) | −0.814 | −0.385 | 0.024 | 0.273 | 0.577 | 0.666 |
| (0.045, 0.417, 0.25) | −0.814 | −0.385 | 0.024 | 0.273 | 0.576 | 0.667 |
| (−0.045, 0.417, 0.25) | −0.814 | −0.385 | 0.024 | 0.273 | 0.577 | 0.666 |
| (0.045, −0.417, 0.25) | −0.814 | −0.385 | 0.024 | 0.273 | 0.577 | 0.666 |
| (−0.045, −0.417, 0.25) | −0.814 | −0.385 | 0.024 | 0.273 | 0.576 | 0.667 |
| (0.045, 0.417, 0.5) | −0.814 | −0.385 | 0.024 | 0.273 | 0.576 | 0.667 |
| (−0.045, 0.417, 0.5) | −0.814 | −0.385 | 0.024 | 0.273 | 0.577 | 0.666 |
| (−0.091, 0.083, 0) | −0.345 | −0.025 | 0.124 | 0.293 | 0.401 | 0.578 |
| (−0.091, 0.083, 0.25) | −0.345 | −0.025 | 0.124 | 0.293 | 0.401 | 0.578 |
| (0.091, −0.083, 0.25) | −0.345 | −0.025 | 0.124 | 0.293 | 0.401 | 0.578 |
| (−0.091, 0.083, 0.5) | −0.345 | −0.025 | 0.124 | 0.293 | 0.401 | 0.578 |
| (0.091, 0.083, 0) | −0.341 | −0.026 | 0.122 | 0.293 | 0.401 | 0.580 |
| (0.273, 0.333, 0) | −1.736 | −1.278 | −1.094 | −0.484 | −0.026 | 0.347 |
| (0.091, 0.083, 0.25) | −0.341 | −0.026 | 0.122 | 0.293 | 0.401 | 0.580 |
| (0.273, 0.333, 0.25) | −1.736 | −1.278 | −1.094 | −0.484 | −0.026 | 0.347 |
| (−0.273, −0.333, 0.25) | −1.736 | −1.278 | −1.094 | −0.484 | −0.026 | 0.347 |
| (−0.091, −0.083, 0.25) | −0.341 | −0.026 | 0.122 | 0.293 | 0.401 | 0.580 |
| (0.091, 0.083, 0.5) | −0.341 | −0.026 | 0.122 | 0.293 | 0.401 | 0.580 |
| (0.273, 0.333, 0.5) | −1.736 | −1.278 | −1.094 | −0.484 | −0.026 | 0.347 |
| (0, 0.167, 0) | −0.284 | −0.027 | 0.292 | 0.322 | 0.547 | 0.723 |
| (0, 0.167, 0.25) | −0.284 | −0.027 | 0.292 | 0.322 | 0.547 | 0.723 |
| (0, −0.167, 0.25) | −0.284 | −0.027 | 0.292 | 0.322 | 0.547 | 0.723 |
| (0, 0.167, 0.5) | −0.284 | −0.027 | 0.292 | 0.322 | 0.547 | 0.723 |
| (0.273, 0.5, 0) | −1.542 | −1.423 | −1.107 | −0.487 | 0.032 | 0.528 |
| (0.273, 0.5, 0.25) | −1.542 | −1.423 | −1.107 | −0.487 | 0.032 | 0.528 |
| (−0.273, 0.5, 0.25) | −1.542 | −1.423 | −1.107 | −0.487 | 0.032 | 0.528 |
| (0.273, 0.5, 0.5) | −1.542 | −1.423 | −1.107 | −0.487 | 0.032 | 0.527 |
| (0.227, 0.167, 0) | −1.755 | −0.744 | −0.702 | −0.560 | 0.036 | 0.501 |
| (0.227, 0.167, 0.25) | −1.755 | −0.744 | −0.702 | −0.560 | 0.036 | 0.501 |
| (−0.227, −0.167, 0.25) | −1.755 | −0.744 | −0.702 | −0.560 | 0.036 | 0.501 |
| (0.227, 0.167, 0.5) | −1.755 | −0.744 | −0.702 | −0.560 | 0.036 | 0.501 |
| (0.136, 0.083, 0) | −0.708 | −0.236 | −0.079 | 0.043 | 0.256 | 0.651 |
| (−0.136, 0.083, 0) | −0.712 | −0.238 | −0.078 | 0.043 | 0.257 | 0.654 |
| (−0.227, 0.167, 0) | −1.760 | −0.743 | −0.704 | −0.565 | 0.043 | 0.504 |
| (0.136, 0.083, 0.25) | −0.708 | −0.236 | −0.079 | 0.043 | 0.256 | 0.651 |
| (−0.136, 0.083, 0.25) | −0.712 | −0.238 | −0.078 | 0.043 | 0.257 | 0.654 |
| (−0.227, 0.167, 0.25) | −1.760 | −0.743 | −0.704 | −0.565 | 0.043 | 0.504 |
| (0.227, −0.167, 0.25) | −1.760 | −0.743 | −0.704 | −0.565 | 0.043 | 0.504 |
| (0.136, −0.083, 0.25) | −0.712 | −0.238 | −0.078 | 0.043 | 0.257 | 0.654 |
| (−0.136, −0.083, 0.25) | −0.708 | −0.236 | −0.079 | 0.043 | 0.256 | 0.651 |
| (0.136, 0.083, 0.5) | −0.708 | −0.236 | −0.079 | 0.043 | 0.256 | 0.651 |
| (−0.136, 0.083, 0.5) | −0.712 | −0.238 | −0.078 | 0.043 | 0.257 | 0.654 |
| (−0.227, 0.167, 0.5) | −1.760 | −0.743 | −0.704 | −0.565 | 0.043 | 0.504 |
| (0.136, 0.167, 0) | −0.700 | −0.387 | −0.172 | 0.053 | 0.251 | 0.600 |
| (0.136, 0.167, 0.25) | −0.700 | −0.387 | −0.172 | 0.053 | 0.251 | 0.600 |
| (−0.136, −0.167, 0.25) | −0.700 | −0.387 | −0.172 | 0.053 | 0.251 | 0.600 |
| (0.136, 0.167, 0.5) | −0.700 | −0.387 | −0.172 | 0.053 | 0.251 | 0.600 |
| (−0.136, 0.167, 0) | −0.706 | −0.390 | −0.172 | 0.054 | 0.253 | 0.604 |
| (−0.136, 0.167, 0.25) | −0.706 | −0.390 | −0.172 | 0.054 | 0.253 | 0.604 |
| (0.136, −0.167, 0.25) | −0.706 | −0.390 | −0.172 | 0.054 | 0.253 | 0.604 |
| (−0.136, 0.167, 0.5) | −0.706 | −0.390 | −0.172 | 0.054 | 0.253 | 0.604 |
| (0.136, 0.25, 0) | −0.697 | −0.562 | −0.285 | 0.055 | 0.277 | 0.597 |
| (0.136, 0.25, 0.25) | −0.697 | −0.562 | −0.285 | 0.055 | 0.277 | 0.597 |
| (−0.136, −0.25, 0.25) | −0.697 | −0.562 | −0.285 | 0.055 | 0.277 | 0.597 |
| (0.136, 0.25, 0.5) | −0.697 | −0.562 | −0.285 | 0.055 | 0.277 | 0.597 |
| (−0.136, 0.25, 0) | −0.704 | −0.564 | −0.283 | 0.057 | 0.280 | 0.600 |
| (−0.136, 0.25, 0.25) | −0.704 | −0.564 | −0.283 | 0.057 | 0.280 | 0.600 |
| (0.136, −0.25, 0.25) | −0.704 | −0.564 | −0.283 | 0.057 | 0.280 | 0.600 |
| (−0.136, 0.25, 0.5) | −0.704 | −0.564 | −0.283 | 0.057 | 0.280 | 0.600 |
| (−0.045, 0.167, 0) | −0.308 | −0.059 | 0.189 | 0.347 | 0.511 | 0.669 |
| (−0.045, 0.167, 0.25) | −0.308 | −0.059 | 0.189 | 0.347 | 0.511 | 0.669 |
| (0.045, −0.167, 0.25) | −0.308 | −0.059 | 0.189 | 0.347 | 0.511 | 0.669 |
| (−0.045, 0.167, 0.5) | −0.308 | −0.059 | 0.189 | 0.347 | 0.511 | 0.669 |
| (−0.273, 0.25, 0) | −1.859 | −1.164 | −1.074 | −0.556 | −0.060 | 0.382 |
| (−0.273, 0.25, 0.25) | −1.859 | −1.164 | −1.074 | −0.556 | −0.060 | 0.382 |
| (0.273, −0.25, 0.25) | −1.859 | −1.164 | −1.074 | −0.556 | −0.060 | 0.382 |
| (−0.273, 0.25, 0.5) | −1.859 | −1.164 | −1.074 | −0.555 | −0.060 | 0.382 |
| (0.045, 0.167, 0) | −0.304 | −0.061 | 0.188 | 0.348 | 0.512 | 0.670 |
| (0.045, 0.167, 0.25) | −0.304 | −0.061 | 0.188 | 0.348 | 0.512 | 0.670 |
| (−0.045, −0.167, 0.25) | −0.304 | −0.061 | 0.188 | 0.348 | 0.512 | 0.670 |
| (0.045, 0.167, 0.5) | −0.304 | −0.061 | 0.188 | 0.348 | 0.512 | 0.670 |
| (0.136, 0.333, 0) | −0.782 | −0.605 | −0.398 | 0.062 | 0.336 | 0.624 |
| (0.136, 0.333, 0.25) | −0.782 | −0.605 | −0.398 | 0.062 | 0.336 | 0.624 |
| (−0.136, −0.333, 0.25) | −0.782 | −0.605 | −0.398 | 0.062 | 0.336 | 0.624 |
| (0.136, 0.333, 0.5) | −0.782 | −0.605 | −0.398 | 0.062 | 0.336 | 0.624 |

For the density VASP printed:

```
       N       E                     dE             d eps       ncg     rms          rms(c)
DAV:   1    -0.233162280662E+03   -0.23316E+03   -0.63502E+01 21264   0.387E+01    0.371E+01
DAV:   2    -0.362055797164E+03   -0.12889E+03   -0.77507E+02 23440   0.286E+02    0.568E+01
DAV:   3    -0.248116905424E+03    0.11394E+03   -0.32735E+02 23052   0.130E+02    0.366E+01
DAV:   4    -0.225607160828E+03    0.22510E+02   -0.76023E+01 21704   0.681E+01    0.193E+01
DAV:   5    -0.220024032425E+03    0.55831E+01   -0.15315E+01 22248   0.197E+01    0.159E+01
DAV:   6    -0.214645260874E+03    0.53788E+01   -0.42022E+00 21624   0.109E+01    0.121E+01
DAV:   7    -0.211801779338E+03    0.28435E+01   -0.20596E+00 21651   0.769E+00    0.914E+00
DAV:   8    -0.210218107092E+03    0.15837E+01   -0.12658E+00 22062   0.623E+00    0.588E+00
DAV:   9    -0.209954613217E+03    0.26349E+00   -0.25962E-01 21312   0.279E+00    0.477E+00
DAV:  10    -0.209638734495E+03    0.31588E+00   -0.31058E-01 21696   0.339E+00    0.278E+00
DAV:  11    -0.209530523071E+03    0.10821E+00   -0.23627E-01 22064   0.312E+00    0.101E+00
DAV:  12    -0.209521398652E+03    0.91244E-02   -0.92902E-02 21200   0.166E+00    0.285E-01
DAV:  13    -0.209522772170E+03   -0.13735E-02   -0.93736E-03 20576   0.650E-01    0.193E-01
DAV:  14    -0.209522676901E+03    0.95269E-04   -0.11913E-03 20648   0.217E-01    0.137E-01
DAV:  15    -0.209522178567E+03    0.49833E-03   -0.17624E-03 20784   0.313E-01    0.835E-02
DAV:  16    -0.209522136799E+03    0.41768E-04   -0.55170E-04 19840   0.115E-01    0.573E-02
DAV:  17    -0.209522068763E+03    0.68036E-04   -0.36932E-04 17136   0.119E-01    0.296E-02
DAV:  18    -0.209522086560E+03   -0.17797E-04   -0.10111E-04 14920   0.509E-02    0.390E-02
DAV:  19    -0.209522061078E+03    0.25482E-04   -0.60632E-05 11712   0.715E-02    0.584E-03
DAV:  20    -0.209522063955E+03   -0.28773E-05   -0.19090E-05 10704   0.378E-02
   1 F= -.20952206E+03 E0= -.20951587E+03  d E =-.123857E-01
```

### The Fermi surface

Counting the electrons on the fine mesh at 300 K puts the Fermi level +6 meV from VASP's. The sheets are:

| Band | Share of the zone filled | States per eV and cell | Speed (10⁶ m/s) | Width (eV) |
| --- | --- | --- | --- | --- |
| 48 | 0.952 | 0.444 | 0.36 | 2.50 |
| 49 | 0.839 | 0.924 | 0.36 | 2.27 |
| 50 | 0.711 | 0.647 | 0.47 | 1.39 |
| 51 | 0.498 | 1.22 | 0.26 | 1.37 |

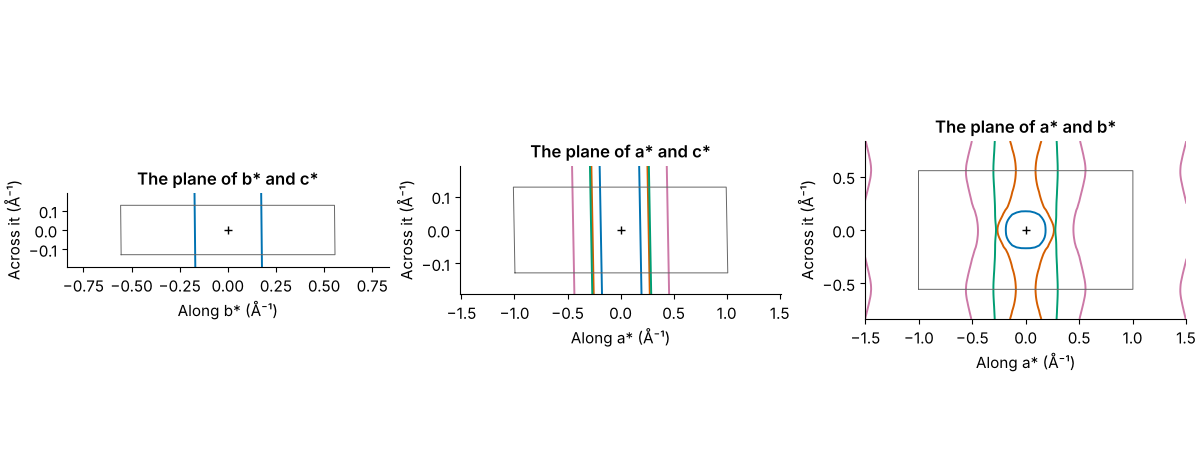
The Fermi surface of Sc2Ti3Si3H30 (S43), cut by three planes through Γ, which the cross marks. The grey outline is one cell of the reciprocal lattice, whose a*, b* and c* lie along the Cartesian directions (1.00, 0.00, −0.06), (0.00, 1.00, −0.01) and (0.00, 0.00, 1.00). A long, thin plane is stretched, so its two axes have different scales. Colours tell the bands apart.

### Conduction

With one time τ between collisions, σ/τ = e² ∑ vv (−∂f/∂E) over a unit volume. At 300 K, in 10¹⁹ S/(m s), it is:

```
   12.937     0.007    -0.006
    0.007     1.758     0.000
   -0.006     0.000     0.000
```

Each principal value gives a plasma energy ħ√(σ/τε₀). With one free path λ instead, σ/λ is the same sum with each term over its speed. In 10¹⁴ S/m² it is:

```
    3.527     0.001    -0.002
    0.001     0.506     0.000
   -0.002     0.000     0.000
```

4 bands cross the Fermi level, with 0.085 states per eV and atom and a root mean square speed of 0.35×10⁶ m/s. The unscreened plasma energies along the principal axes are under 0.01, 0.93 and 2.5 eV. The product of the resistivity and the free path is 74×10⁻¹⁶ Ω m², the inverse of the mean σ/λ, which is for grains side by side.

| T (K) | Fermi level (meV) | States per eV and atom | σ/τ (S/(m s)) | σ/τ on the coarser mesh | S (μV/K) | S on the coarser mesh |
| --- | --- | --- | --- | --- | --- | --- |
| 300 | +6 | 0.0853 | 4.90×10¹⁹ | 4.98×10¹⁹ | +12.2 | +9.9 |
| 600 | +5 | 0.0905 | 4.84×10¹⁹ | 4.88×10¹⁹ | +25.8 | +22.0 |
| 900 | +4 | 0.0975 | 4.77×10¹⁹ | 4.76×10¹⁹ | +37.0 | +32.8 |

### Limits

The crystal conducts over twenty times worse along (0.00, 0.00, 1.00) than across it, so band transport hardly applies that way. A mesh twice as coarse, on the same density, changes the mean σ/τ by 2%, and a Fourier series smooths the places where bands cross. Spin–orbit coupling is left out. The time between collisions wasn't calculated, since that needs the coupling to phonons, so no resistivity is predicted. One time for all carriers often gives a metal's Seebeck coefficient the wrong sign.
